# Simulated properties of Sr2HSN, polymorph S14

The nominal charges in Sr2HSN are Sr +2, H +1, S -2 and N -3. A structure search gave the polymorphs and their orderings their names. “The learned potential” is the interatomic potential of that search. These logs supplement a report on the compound, whose other calculations supply the inputs that aren't derived here.

S14, an ordered state, as relaxed in r²SCAN+rVV10 with no U, in fractional coordinates:
Pm; a 6.026, b 8.013, c 24.035, α 90.0, β 90.9, γ 90.0
Sr 2c 0.033 0.750 0.958
Sr 1b 0.520 0.500 0.714
Sr 2c 0.124 0.750 0.806
Sr 1b 0.628 0.500 0.865
Sr 2c 0.011 0.750 0.625
Sr 1b 0.553 0.500 0.379
Sr 2c 0.964 0.752 0.470
Sr 1b 0.565 0.500 0.535
Sr 2c 0.054 0.750 0.290
Sr 1b 0.538 0.500 0.046
Sr 2c 0.145 0.750 0.139
Sr 1b 0.649 0.500 0.198
Sr 1a 0.515 0.000 0.714
Sr 1a 0.628 0.000 0.865
Sr 1a 0.555 0.000 0.379
Sr 1a 0.439 0.000 0.532
Sr 1a 0.538 0.000 0.046
Sr 1a 0.649 0.000 0.198
H 2c 0.682 0.752 0.775
H 1b 0.190 0.500 0.897
H 2c 0.401 0.745 0.442
H 1b 0.137 0.500 0.553
H 2c 0.703 0.750 0.107
H 1b 0.211 0.500 0.229
H 1a 0.190 0.000 0.897
H 1a 0.871 0.000 0.555
H 1a 0.211 0.000 0.230
S 2c 0.509 0.752 0.622
S 2c 0.529 0.750 0.954
S 1b 0.058 0.500 0.383
S 1b 0.018 0.500 0.717
S 1b 0.035 0.500 0.051
S 2c 0.551 0.750 0.286
S 1a 0.060 0.000 0.382
S 1a 0.011 0.000 0.718
S 1a 0.035 0.000 0.051
N 2c 0.526 0.750 0.792
N 1b 0.031 0.500 0.880
N 2c 0.561 0.751 0.458
N 1b 0.968 0.500 0.546
N 2c 0.547 0.750 0.125
N 1b 0.053 0.500 0.212
N 1a 0.031 0.000 0.880
N 1a 0.038 0.000 0.545
N 1a 0.053 0.000 0.212
Sr has 5 or 6 S/N at 2.44–3.04 Å; H has 1 N at 1.03–1.04 Å.
By those neighbours, the Sr polyhedra share corners and edges with one another and form a three-dimensional network; no two H share an anion. All the bonds between cations and anions together form a three-dimensional network.

A calculation below may use another cell or other axes, or relax the structure again.

## Thermal expansion and heat capacity of polymorph S14

The phonons here are calculated in the learned interatomic potential that was used for the structure search.

A harmonic crystal doesn't expand. A real one does because its frequencies change with strain, so that straining it can lower the phonons' free energy at the cost of some elastic energy. Two routes are taken. The first expands to first order about the static structure, which gives every direction. The second finds the least of the free energy over several volumes, which also gives the bulk modulus against temperature, but it keeps the static shape of the cell at each volume. Neither includes the change of frequency that the phonons' own amplitudes bring.

### Polymorph S14

The structure (Pm, 60 atoms) was taken from DFT and relaxed again in the learned potential, since phonons need a structure at rest in the forces that are used. Its volume went from 19.342 to 19.155 Å³ per atom, a change of −1.0%, and the furthest that an atom moved within the cell was 0.041 Å. The conventional cell is then a = 5.977, b = 8.003 and c = 24.028 Å, with α = 90.0°, β = 90.8° and γ = 90.0°.

The force constants come from moving each of the 60 atoms of the primitive cell by ±0.02 Å along three axes, in a supercell of 480 atoms whose shortest repeat is 20.0 Å. On a mesh of 12×8×2 wave vectors, which avoids Γ, the frequencies reach 99.77 THz and average 13.41 THz. As interpolated, the lowest is imaginary, at 0.28i THz, and the 0.01% of the modes that are imaginary or under 0.1 THz are left out of every sum.

The softest interpolated modes were calculated again in supercells that hold their wave vectors, which are given in the conventional cell's reciprocal axes.

| q | Atoms in the supercell | Lowest mode as interpolated (THz) | Calculated directly (THz) |
| --- | --- | --- | --- |
| (−1/5, 0, 1/5) | 300 | 0.58i | 0.80 |
| (1/5, 0, 0) | 300 | 0.62i | 0.75 |

The mesh's modes are spread as follows, per atom of the crystal. Each mode is divided among the elements by their shares of its kinetic energy.

| Frequency (THz) | All | H | N | S | Sr |
| --- | --- | --- | --- | --- | --- |
| 0.00 to 3.33 | 0.5715 | 0.0039 | 0.0180 | 0.0453 | 0.5044 |
| 3.33 to 6.65 | 0.9500 | 0.0035 | 0.0272 | 0.2890 | 0.6303 |
| 6.65 to 9.98 | 0.6903 | 0.0258 | 0.3622 | 0.2555 | 0.0467 |
| 9.98 to 13.30 | 0.2024 | 0.0320 | 0.1474 | 0.0090 | 0.0140 |
| 13.30 to 16.63 | 0.0854 | 0.0681 | 0.0151 | 0.0006 | 0.0017 |
| 16.63 to 19.96 | 0.3000 | 0.2797 | 0.0171 | 0.0006 | 0.0027 |
| 96.46 to 99.78 | 0.2000 | 0.1870 | 0.0130 | 0.0000 | 0.0000 |

#### Heat capacity and entropy

With x = hν/kT, a mode adds k·x²eˣ/(eˣ − 1)² to the heat capacity, k[x/(eˣ − 1) − ln(1 − e⁻ˣ)] to the entropy, and hν/2 + kT ln(1 − e⁻ˣ) to the free energy. These are averaged over the mesh, and given per atom. The mean square frequency is 718.24 THz², which corresponds to a Debye temperature of (h/k)·√(5⟨ν²⟩/3) = 1660 K.

| T (K) | Free energy (meV) | Energy (meV) | Entropy (k) | Cv (k) | Cv (J/(g K)) |
| --- | --- | --- | --- | --- | --- |
| 0 | 83.19 | 83.19 | 0.0000 | 0.0000 | 0.0000 |
| 30 | 83.14 | 83.34 | 0.0769 | 0.2198 | 0.0411 |
| 40 | 83.04 | 83.61 | 0.1654 | 0.4075 | 0.0762 |
| 50 | 82.85 | 84.04 | 0.2772 | 0.6016 | 0.1125 |
| 75 | 81.91 | 85.83 | 0.6076 | 1.0434 | 0.1951 |
| 100 | 80.22 | 88.47 | 0.9576 | 1.3913 | 0.2602 |
| 125 | 77.79 | 91.77 | 1.2978 | 1.6550 | 0.3095 |
| 150 | 74.64 | 95.56 | 1.6181 | 1.8564 | 0.3471 |
| 200 | 66.40 | 104.21 | 2.1937 | 2.1367 | 0.3996 |
| 250 | 55.85 | 113.83 | 2.6911 | 2.3156 | 0.4330 |
| 300 | 43.30 | 124.08 | 3.1245 | 2.4345 | 0.4553 |
| 350 | 29.00 | 134.75 | 3.5063 | 2.5164 | 0.4706 |
| 400 | 13.15 | 145.73 | 3.8464 | 2.5746 | 0.4815 |
| 450 | −4.10 | 156.92 | 4.1522 | 2.6175 | 0.4895 |
| 500 | −22.59 | 168.27 | 4.4298 | 2.6500 | 0.4955 |
| 600 | −62.93 | 191.32 | 4.9173 | 2.6967 | 0.5043 |
| 700 | −107.15 | 214.71 | 5.3356 | 2.7299 | 0.5105 |
| 800 | −154.73 | 238.35 | 5.7019 | 2.7565 | 0.5155 |
| 900 | −205.30 | 262.20 | 6.0280 | 2.7793 | 0.5197 |
| 1000 | −258.53 | 286.24 | 6.3219 | 2.7996 | 0.5235 |

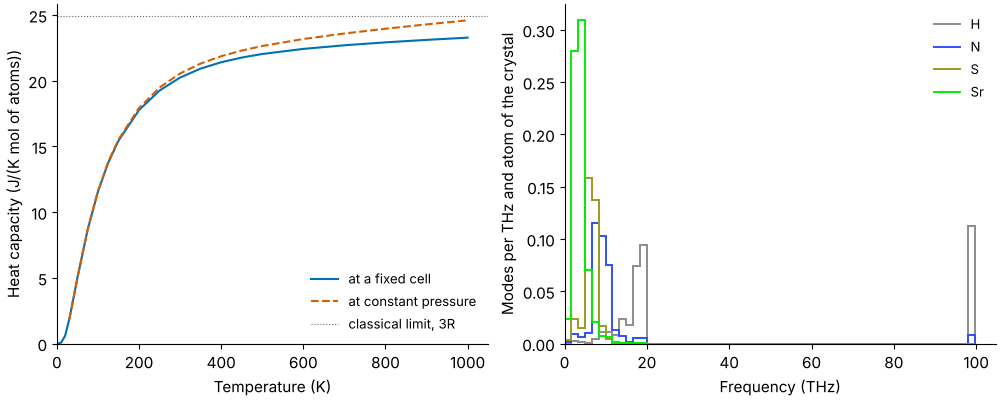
The lattice's heat capacity in S14 (left), and the density of the phonons from which it comes, divided among the elements by their shares of each mode's kinetic energy (right).

#### Stiffness

The cell was strained by ±0.6% in each of the six Voigt directions, with shears as engineering strains, and its atoms were relaxed each time. x, y and z are the Cartesian axes in which the conventional cell's unit vectors are a = (1.000, 0.000, 0.000), b = (0.000, 1.000, 0.000), c = (−0.015, 0.000, 1.000). Stresses are in GPa, and positive in tension.

| Strain | xx | yy | zz | yz | xz | xy | Energy (meV/atom) | Largest shift (Å) |
| --- | --- | --- | --- | --- | --- | --- | --- | --- |
| +xx | 0.552 | 0.161 | 0.139 | 0.000 | −0.008 | 0.000 | 0.201 | 0.040 |
| −xx | −0.587 | −0.169 | −0.141 | 0.000 | 0.008 | 0.000 | 0.209 | 0.041 |
| +yy | 0.164 | 0.681 | 0.230 | 0.000 | −0.002 | 0.000 | 0.246 | 0.010 |
| −yy | −0.166 | −0.703 | −0.243 | 0.000 | 0.002 | 0.000 | 0.252 | 0.010 |
| +zz | 0.139 | 0.230 | 0.661 | 0.000 | −0.014 | 0.000 | 0.239 | 0.011 |
| −zz | −0.142 | −0.243 | −0.677 | 0.000 | 0.015 | 0.000 | 0.243 | 0.012 |
| +yz | −0.002 | −0.006 | −0.006 | 0.305 | 0.000 | −0.001 | 0.110 | 0.004 |
| −yz | −0.002 | −0.006 | −0.006 | −0.305 | 0.000 | 0.001 | 0.110 | 0.004 |
| +xz | −0.010 | −0.003 | −0.013 | 0.000 | 0.155 | 0.000 | 0.057 | 0.045 |
| −xz | 0.006 | 0.001 | 0.016 | 0.000 | −0.158 | 0.000 | 0.058 | 0.035 |
| +xy | 0.000 | 0.001 | −0.002 | −0.001 | −0.001 | 0.123 | 0.045 | 0.028 |
| −xy | 0.000 | 0.001 | −0.002 | 0.001 | −0.001 | −0.123 | 0.045 | 0.028 |

Each column of the stiffness is the difference between two such stresses over 0.012. So C₁₁ = (0.552 − (−0.587))/0.012 = 95.0 GPa. Making the matrix symmetric and giving it the relaxed structure's symmetry changes no entry by more than 0.1 GPa.

| C (GPa) | xx | yy | zz | yz | xz | xy |
| --- | --- | --- | --- | --- | --- | --- |
| xx | 95.0 | 27.5 | 23.4 | 0.0 | −1.3 | 0.0 |
| yy | 27.5 | 115.3 | 39.4 | 0.0 | −0.3 | 0.0 |
| zz | 23.4 | 39.4 | 111.4 | 0.0 | −2.4 | 0.0 |
| yz | 0.0 | 0.0 | 0.0 | 50.8 | 0.0 | −0.2 |
| xz | −1.3 | −0.3 | −2.4 | 0.0 | 26.1 | 0.0 |
| xy | 0.0 | 0.0 | 0.0 | −0.2 | 0.0 | 20.5 |

Its least eigenvalue is 20.5 GPa, so it resists every strain. Its inverse is the compliance S, and one over the sum of S's upper left nine entries is the static bulk modulus under even pressure, 54.7 GPa.

#### Grüneisen parameters

The force constants were calculated again in each of the twelve strained cells. A mode with eigenvector e and angular frequency ω then has γᵢ = −⟨e|∂D/∂εᵢ|e⟩/(2ω²) = −∂ln ω/∂εᵢ, where D is the dynamical matrix, and its volume parameter is the mean of γ along x, y and z. The optical modes at Γ are these. Each tensor is given the relaxed structure's symmetry, since a supercell can have less. Modes within 0.005 THz share their mean. No separate long-range electric term is added to the phonons, so the splitting of longitudinal from transverse optical modes is missing at Γ and rough near it.

| Mode | THz | Mostly | γ xx | γ yy | γ zz | γ volume |
| --- | --- | --- | --- | --- | --- | --- |
| 4 | 1.03 | Sr 79% | 3.28 | 0.51 | −1.67 | 0.71 |
| 5 | 1.12 | Sr 79% | 1.42 | 0.14 | −1.61 | −0.02 |
| 6 | 1.43 | Sr 83% | 0.94 | 3.45 | 3.33 | 2.57 |
| 7 | 1.44 | Sr 83% | 0.92 | 3.34 | 3.28 | 2.51 |
| 8 | 1.96 | Sr 83% | 1.81 | 0.61 | −0.64 | 0.60 |
| 9 | 2.03 | Sr 79% | −2.89 | −2.01 | 1.83 | −1.02 |
| 10 | 2.05 | Sr 83% | 1.59 | 0.33 | −1.24 | 0.23 |
| 11 | 2.18 | Sr 81% | 0.63 | 0.94 | 1.15 | 0.91 |
| 12 | 2.27 | Sr 81% | 0.48 | 1.33 | 1.69 | 1.17 |
| 13 | 2.40 | Sr 80% | −0.22 | −1.38 | 0.76 | −0.28 |
| 14 | 2.42 | Sr 80% | 0.11 | −1.14 | 0.27 | −0.25 |
| 15 | 2.42 | Sr 80% | 0.11 | −1.14 | 0.27 | −0.25 |
| 16 | 2.44 | Sr 81% | 0.03 | −0.96 | 0.52 | −0.14 |
| 17 | 2.44 | Sr 80% | 0.03 | −0.96 | 0.52 | −0.14 |
| 18 | 2.55 | Sr 94% | 0.97 | 1.65 | 1.17 | 1.26 |
| 19 | 2.55 | Sr 85% | 0.97 | 1.65 | 1.17 | 1.26 |
| 20 | 2.57 | Sr 88% | −0.48 | 1.21 | 2.65 | 1.13 |
| 21 | 2.59 | Sr 92% | −0.11 | 1.73 | 2.93 | 1.52 |
| 22 | 2.67 | Sr 89% | −0.85 | 0.79 | 2.53 | 0.82 |
| 23 | 2.86 | Sr 89% | −0.05 | 0.99 | 1.34 | 0.76 |
| 24 | 2.86 | Sr 88% | −0.05 | 0.99 | 1.34 | 0.76 |
| 25 | 2.88 | Sr 91% | −0.28 | 1.55 | 1.63 | 0.96 |
| 26 | 2.92 | Sr 91% | −0.20 | 1.52 | 1.39 | 0.90 |
| 27 | 2.93 | Sr 90% | −0.18 | 1.44 | 1.22 | 0.83 |
| 28 | 2.94 | Sr 91% | −0.39 | 1.55 | 1.06 | 0.74 |
| 29 | 2.97 | Sr 89% | −0.35 | 1.74 | 0.87 | 0.75 |
| 30 | 3.04 | Sr 88% | 0.95 | 0.97 | 0.20 | 0.71 |
| 31 | 3.06 | Sr 96% | 0.41 | 1.56 | 1.46 | 1.14 |
| 32 | 3.06 | Sr 90% | 0.41 | 1.56 | 1.46 | 1.14 |
| 33 | 3.10 | Sr 96% | 0.36 | 1.54 | 1.96 | 1.29 |
| 34 | 3.17 | Sr 88% | 1.10 | 0.69 | −0.18 | 0.54 |
| 35 | 3.22 | Sr 98% | 0.27 | 2.60 | 2.59 | 1.82 |
| 36 | 3.29 | Sr 95% | 0.44 | 2.00 | 1.92 | 1.46 |
| 37 | 3.31 | Sr 96% | 0.36 | 1.33 | 1.34 | 1.01 |
| 38 | 3.31 | Sr 95% | 0.36 | 1.33 | 1.34 | 1.01 |
| 39 | 3.38 | Sr 95% | 1.22 | 1.38 | 2.41 | 1.67 |
| 40 | 3.39 | Sr 95% | 0.28 | 1.02 | 0.97 | 0.76 |
| 41 | 3.41 | Sr 95% | 0.81 | 0.72 | 2.33 | 1.28 |
| 42 | 3.46 | Sr 95% | 0.41 | 1.37 | 1.10 | 0.96 |
| 43 | 3.53 | Sr 94% | −0.10 | 0.84 | 0.43 | 0.39 |
| 44 | 3.66 | Sr 91% | 0.62 | 1.06 | 0.21 | 0.63 |
| 45 | 3.70 | Sr 95% | 0.23 | 1.53 | 1.39 | 1.05 |
| 46 | 3.72 | Sr 95% | 0.15 | 1.54 | 1.36 | 1.02 |
| 47 | 3.79 | Sr 95% | 0.13 | 1.39 | 1.29 | 0.93 |
| 48 | 3.79 | Sr 95% | 0.13 | 1.39 | 1.29 | 0.93 |
| 49 | 3.85 | Sr 93% | 0.36 | 0.61 | 1.44 | 0.80 |
| 50 | 3.93 | Sr 91% | 0.32 | 0.98 | 0.81 | 0.71 |
| 51 | 4.01 | Sr 90% | 0.51 | 1.10 | 1.33 | 0.98 |
| 52 | 4.03 | Sr 89% | 0.13 | 1.47 | 1.97 | 1.19 |
| 53 | 4.14 | Sr 89% | 0.35 | 1.20 | 1.31 | 0.95 |
| 54 | 4.33 | Sr 95% | −0.45 | 2.06 | 1.33 | 0.98 |
| 55 | 4.36 | Sr 97% | 0.24 | 1.50 | 0.94 | 0.89 |
| 56 | 4.39 | Sr 92% | 0.08 | 2.09 | 1.97 | 1.38 |
| 57 | 4.45 | Sr 95% | 0.02 | 2.10 | 1.70 | 1.27 |
| 58 | 4.47 | Sr 97% | 0.13 | 1.92 | 1.46 | 1.17 |
| 59 | 4.47 | Sr 95% | 0.13 | 1.92 | 1.46 | 1.17 |
| 60 | 4.48 | Sr 95% | 0.04 | 2.24 | 1.91 | 1.39 |
| 61 | 4.48 | Sr 94% | 0.04 | 2.24 | 1.91 | 1.39 |
| 62 | 4.53 | Sr 96% | 0.30 | 1.64 | 1.25 | 1.06 |
| 63 | 4.76 | Sr 94% | 0.39 | 2.68 | 1.86 | 1.64 |
| 64 | 4.82 | Sr 94% | 0.57 | 2.39 | 1.75 | 1.57 |
| 65 | 4.83 | Sr 95% | 0.42 | 2.12 | 1.83 | 1.46 |
| 66 | 4.85 | Sr 94% | 0.57 | 2.55 | 1.76 | 1.63 |
| 67 | 4.89 | Sr 96% | 0.23 | 1.58 | 1.92 | 1.24 |
| 68 | 4.94 | Sr 95% | 0.42 | 2.20 | 1.58 | 1.40 |
| 69 | 4.97 | Sr 95% | 0.30 | 2.36 | 1.57 | 1.41 |
| 70 | 5.06 | Sr 96% | 0.02 | 1.63 | 1.49 | 1.05 |
| 71 | 5.18 | Sr 93% | −0.13 | 1.63 | 2.00 | 1.17 |
| 72 | 5.19 | Sr 94% | −0.16 | 1.75 | 1.47 | 1.02 |
| 73 | 5.66 | S 82% | 0.45 | 1.65 | 2.82 | 1.64 |
| 74 | 5.71 | S 84% | −0.36 | 1.92 | 3.23 | 1.60 |
| 75 | 5.73 | S 83% | −0.42 | 1.98 | 3.24 | 1.60 |
| 76 | 5.87 | S 81% | 2.17 | 0.98 | 1.97 | 1.71 |
| 77 | 5.92 | S 86% | −0.03 | 1.69 | 2.99 | 1.55 |
| 78 | 5.93 | S 73% | 3.45 | 1.22 | 1.06 | 1.91 |
| 79 | 5.97 | S 79% | 3.69 | 0.94 | 1.03 | 1.89 |
| 80 | 5.98 | S 74% | 3.29 | 1.26 | 1.18 | 1.91 |
| 81 | 6.01 | S 78% | 4.07 | 0.79 | 0.86 | 1.90 |
| 82 | 6.02 | S 84% | 1.99 | 1.25 | 1.96 | 1.73 |
| 83 | 6.02 | S 79% | 1.99 | 1.25 | 1.96 | 1.73 |
| 84 | 6.03 | S 77% | 4.53 | 0.57 | 0.64 | 1.91 |
| 85 | 6.05 | S 73% | 5.13 | 0.52 | 0.13 | 1.93 |
| 86 | 6.16 | S 74% | 5.93 | 0.07 | −0.15 | 1.95 |
| 87 | 6.32 | S 73% | 3.96 | 1.01 | 0.71 | 1.89 |
| 88 | 6.36 | S 75% | 3.78 | 1.09 | 0.69 | 1.85 |
| 89 | 6.50 | S 82% | 3.26 | 0.91 | 1.33 | 1.83 |
| 90 | 6.54 | S 79% | 3.98 | 0.76 | 0.46 | 1.74 |
| 91 | 6.71 | S 84% | 3.02 | 1.26 | 1.22 | 1.83 |
| 92 | 6.71 | S 82% | 3.02 | 1.26 | 1.22 | 1.83 |
| 93 | 6.72 | S 82% | 3.61 | 1.02 | 0.88 | 1.84 |
| 94 | 6.75 | S 85% | 2.39 | 1.47 | 1.58 | 1.81 |
| 95 | 6.75 | S 85% | 2.39 | 1.47 | 1.58 | 1.81 |
| 96 | 6.77 | S 79% | 0.33 | 2.28 | 2.40 | 1.67 |
| 97 | 6.82 | S 82% | 2.12 | 1.66 | 1.57 | 1.78 |
| 98 | 6.85 | S 79% | 2.31 | 1.63 | 1.37 | 1.77 |
| 99 | 7.00 | N 47% | 0.49 | 2.83 | 2.67 | 2.00 |
| 100 | 7.05 | S 77% | 0.24 | 2.38 | 2.01 | 1.54 |
| 101 | 7.09 | N 48% | 0.59 | 2.84 | 2.77 | 2.07 |
| 102 | 7.13 | S 77% | 0.65 | 2.18 | 1.93 | 1.58 |
| 103 | 7.15 | S 82% | −0.05 | 2.16 | 1.99 | 1.37 |
| 104 | 7.15 | S 84% | −0.05 | 2.16 | 1.99 | 1.37 |
| 105 | 7.23 | S 78% | 1.31 | 1.88 | 1.66 | 1.62 |
| 106 | 7.24 | S 74% | −0.10 | 2.33 | 2.21 | 1.48 |
| 107 | 7.35 | S 74% | −0.20 | 2.33 | 2.15 | 1.43 |
| 108 | 7.36 | N 89% | 1.24 | 3.49 | 3.36 | 2.69 |
| 109 | 7.40 | N 92% | 1.42 | 3.43 | 3.51 | 2.79 |
| 110 | 7.42 | N 92% | 1.36 | 3.46 | 3.51 | 2.78 |
| 111 | 7.52 | N 90% | 1.33 | 3.45 | 3.57 | 2.78 |
| 112 | 7.53 | N 90% | 1.29 | 3.46 | 3.53 | 2.76 |
| 113 | 7.82 | N 81% | 0.14 | 1.89 | 2.04 | 1.36 |
| 114 | 7.87 | N 61% | 1.15 | 2.13 | 1.80 | 1.70 |
| 115 | 7.91 | N 86% | 0.17 | 2.13 | 1.93 | 1.41 |
| 116 | 7.91 | N 86% | 0.17 | 2.13 | 1.93 | 1.41 |
| 117 | 7.95 | N 87% | 0.09 | 2.17 | 1.99 | 1.41 |
| 118 | 7.96 | N 88% | 0.05 | 2.21 | 1.99 | 1.42 |
| 119 | 8.12 | S 50% | −0.24 | 1.98 | 1.41 | 1.05 |
| 120 | 8.13 | N 49% | −0.16 | 2.05 | 1.49 | 1.13 |
| 121 | 8.48 | N 63% | −2.62 | 1.09 | 0.37 | −0.39 |
| 122 | 8.73 | N 68% | −1.00 | 1.39 | 0.87 | 0.42 |
| 123 | 8.80 | N 76% | 0.00 | 0.99 | 1.40 | 0.80 |
| 124 | 8.86 | N 58% | −0.71 | 1.39 | 1.04 | 0.57 |
| 125 | 8.91 | N 63% | −1.23 | 1.48 | 0.49 | 0.25 |
| 126 | 9.16 | N 84% | −0.57 | 0.82 | 1.00 | 0.42 |
| 127 | 9.18 | N 84% | −0.62 | 0.87 | 0.94 | 0.40 |
| 128 | 9.25 | N 85% | −0.55 | 0.89 | 0.92 | 0.42 |
| 129 | 9.25 | N 84% | −0.55 | 0.89 | 0.92 | 0.42 |
| 130 | 9.40 | N 65% | 0.27 | 1.69 | 1.51 | 1.15 |
| 131 | 9.49 | N 76% | 0.72 | 1.96 | 1.62 | 1.43 |
| 132 | 9.54 | N 77% | 0.17 | 1.19 | 1.75 | 1.04 |
| 133 | 9.66 | N 62% | 0.50 | 1.86 | 1.65 | 1.34 |
| 134 | 9.78 | N 67% | 0.38 | 1.92 | 1.65 | 1.32 |
| 135 | 9.79 | N 76% | −0.07 | 1.86 | 1.27 | 1.02 |
| 136 | 9.82 | N 87% | 0.71 | 2.09 | 1.80 | 1.54 |
| 137 | 9.83 | N 86% | 0.60 | 2.05 | 1.77 | 1.48 |
| 138 | 9.91 | N 85% | 0.63 | 2.04 | 1.84 | 1.50 |
| 139 | 9.93 | N 84% | 0.53 | 2.00 | 1.76 | 1.43 |
| 140 | 10.70 | N 90% | −0.93 | 0.85 | 0.16 | 0.02 |
| 141 | 10.71 | N 90% | −0.93 | 0.85 | 0.16 | 0.02 |
| 142 | 10.79 | N 83% | −1.30 | 0.63 | −0.15 | −0.27 |
| 143 | 11.38 | N 80% | 0.87 | 1.72 | 1.11 | 1.23 |
| 144 | 11.50 | N 79% | 0.81 | 1.80 | 1.18 | 1.26 |
| 145 | 13.14 | H 83% | 1.39 | −0.69 | 2.52 | 1.07 |
| 146 | 13.91 | H 61% | 6.75 | 0.74 | 0.69 | 2.73 |
| 147 | 14.71 | H 89% | −1.20 | −0.37 | 3.03 | 0.49 |
| 148 | 14.92 | H 74% | 2.86 | 0.48 | 0.65 | 1.33 |
| 149 | 15.21 | H 91% | 0.82 | −0.56 | 3.02 | 1.09 |
| 150 | 16.28 | H 87% | 1.16 | −0.18 | 2.29 | 1.09 |
| 151 | 16.76 | H 96% | −0.26 | −0.37 | 3.15 | 0.84 |
| 152 | 16.79 | H 96% | −0.16 | −0.24 | 3.21 | 0.94 |
| 153 | 17.42 | H 96% | −0.29 | −0.29 | 2.94 | 0.79 |
| 154 | 17.43 | H 96% | −0.35 | −0.29 | 2.92 | 0.76 |
| 155 | 17.78 | H 90% | 0.17 | 0.13 | 2.38 | 0.89 |
| 156 | 17.80 | H 89% | 0.23 | 0.16 | 2.39 | 0.93 |
| 157 | 17.90 | H 90% | 0.26 | 0.15 | 2.38 | 0.93 |
| 158 | 17.91 | H 90% | 0.30 | 0.12 | 2.36 | 0.93 |
| 159 | 18.87 | H 89% | 2.21 | 0.97 | 0.69 | 1.29 |
| 160 | 18.93 | H 89% | 2.27 | 1.00 | 0.69 | 1.32 |
| 161 | 19.00 | H 94% | 1.91 | 0.90 | 0.90 | 1.23 |
| 162 | 19.01 | H 94% | 1.91 | 0.90 | 0.90 | 1.23 |
| 163 | 19.05 | H 94% | 1.92 | 0.89 | 0.94 | 1.25 |
| 164 | 19.05 | H 94% | 1.92 | 0.89 | 0.94 | 1.25 |
| 165 | 19.08 | H 94% | 1.89 | 0.83 | 1.05 | 1.26 |
| 166 | 19.26 | H 94% | 2.19 | 1.01 | 0.73 | 1.31 |
| 167 | 19.32 | H 92% | 2.02 | 1.01 | 0.62 | 1.22 |
| 168 | 19.45 | H 91% | 2.10 | 0.93 | 0.84 | 1.29 |
| 169 | 98.14 | H 93% | 0.24 | −0.03 | −0.05 | 0.06 |
| 170 | 98.15 | H 93% | 0.24 | −0.03 | −0.05 | 0.06 |
| 171 | 98.15 | H 93% | 0.24 | −0.03 | −0.05 | 0.06 |
| 172 | 98.16 | H 93% | 0.25 | −0.03 | −0.05 | 0.06 |
| 173 | 98.20 | H 93% | 0.24 | −0.03 | −0.04 | 0.06 |
| 174 | 98.20 | H 93% | 0.24 | −0.03 | −0.04 | 0.06 |
| 175 | 98.21 | H 93% | 0.24 | −0.03 | −0.04 | 0.06 |
| 176 | 98.22 | H 93% | 0.24 | −0.03 | −0.04 | 0.06 |
| 177 | 98.65 | H 93% | 0.22 | −0.01 | −0.05 | 0.05 |
| 178 | 98.66 | H 93% | 0.22 | −0.01 | −0.06 | 0.05 |
| 179 | 98.90 | H 94% | 0.34 | 0.00 | −0.08 | 0.09 |
| 180 | 99.67 | H 94% | 0.25 | −0.01 | −0.09 | 0.05 |

Over the whole mesh, with the branches numbered by frequency at each wave vector:

| Branch | Range (THz) | Mean γ | Its standard deviation | Heat capacity at 300 K (k) | Mostly |
| --- | --- | --- | --- | --- | --- |
| 1 | 0.28i to 1.76 | 0.44 | 1.77 | 0.976 | Sr 82% |
| 2 | 0.49 to 2.14 | 0.67 | 0.64 | 0.995 | Sr 83% |
| 3 | 0.71 to 2.22 | 0.75 | 0.51 | 0.994 | Sr 83% |
| 4 | 0.87 to 2.30 | 0.76 | 0.45 | 0.993 | Sr 83% |
| 5 | 1.09 to 2.33 | 0.71 | 0.45 | 0.993 | Sr 84% |
| 6 | 1.39 to 2.35 | 0.74 | 0.44 | 0.992 | Sr 84% |
| 7 | 1.64 to 2.39 | 0.79 | 0.60 | 0.991 | Sr 84% |
| 8 | 1.73 to 2.45 | 0.74 | 0.59 | 0.990 | Sr 85% |
| 9 | 1.90 to 2.47 | 0.59 | 0.38 | 0.989 | Sr 85% |
| 10 | 2.04 to 2.52 | 0.56 | 0.48 | 0.989 | Sr 86% |
| 11 | 2.07 to 2.57 | 0.82 | 0.29 | 0.988 | Sr 86% |
| 12 | 2.12 to 2.60 | 0.81 | 0.46 | 0.988 | Sr 87% |
| 13 | 2.24 to 2.65 | 0.71 | 0.37 | 0.987 | Sr 87% |
| 14 | 2.29 to 2.68 | 0.87 | 0.38 | 0.987 | Sr 88% |
| 15 | 2.34 to 2.71 | 0.66 | 0.38 | 0.986 | Sr 87% |
| 16 | 2.42 to 2.75 | 0.75 | 0.35 | 0.986 | Sr 88% |
| 17 | 2.43 to 2.77 | 0.79 | 0.33 | 0.985 | Sr 88% |
| 18 | 2.54 to 2.81 | 0.87 | 0.35 | 0.985 | Sr 88% |
| 19 | 2.58 to 2.86 | 0.96 | 0.33 | 0.984 | Sr 89% |
| 20 | 2.64 to 2.90 | 0.96 | 0.26 | 0.984 | Sr 90% |
| 21 | 2.67 to 2.93 | 1.12 | 0.24 | 0.983 | Sr 90% |
| 22 | 2.74 to 2.97 | 1.02 | 0.25 | 0.983 | Sr 90% |
| 23 | 2.77 to 3.01 | 1.07 | 0.20 | 0.982 | Sr 90% |
| 24 | 2.82 to 3.06 | 1.05 | 0.22 | 0.982 | Sr 90% |
| 25 | 2.86 to 3.10 | 1.08 | 0.29 | 0.981 | Sr 91% |
| 26 | 2.88 to 3.14 | 1.06 | 0.23 | 0.981 | Sr 91% |
| 27 | 2.91 to 3.16 | 1.11 | 0.20 | 0.981 | Sr 92% |
| 28 | 2.94 to 3.21 | 1.09 | 0.24 | 0.980 | Sr 92% |
| 29 | 2.97 to 3.25 | 1.17 | 0.23 | 0.980 | Sr 92% |
| 30 | 3.01 to 3.28 | 1.24 | 0.20 | 0.979 | Sr 93% |
| 31 | 3.04 to 3.30 | 1.25 | 0.24 | 0.979 | Sr 93% |
| 32 | 3.06 to 3.33 | 1.28 | 0.20 | 0.978 | Sr 92% |
| 33 | 3.10 to 3.41 | 1.26 | 0.17 | 0.978 | Sr 94% |
| 34 | 3.14 to 3.43 | 1.29 | 0.16 | 0.977 | Sr 94% |
| 35 | 3.17 to 3.46 | 1.23 | 0.16 | 0.977 | Sr 94% |
| 36 | 3.25 to 3.49 | 1.26 | 0.25 | 0.976 | Sr 93% |
| 37 | 3.29 to 3.53 | 1.24 | 0.23 | 0.976 | Sr 94% |
| 38 | 3.31 to 3.57 | 1.23 | 0.23 | 0.975 | Sr 94% |
| 39 | 3.34 to 3.59 | 1.23 | 0.22 | 0.975 | Sr 94% |
| 40 | 3.35 to 3.62 | 1.26 | 0.22 | 0.974 | Sr 94% |
| 41 | 3.38 to 3.67 | 1.23 | 0.20 | 0.974 | Sr 94% |
| 42 | 3.41 to 3.69 | 1.22 | 0.24 | 0.973 | Sr 94% |
| 43 | 3.45 to 3.73 | 1.19 | 0.21 | 0.973 | Sr 94% |
| 44 | 3.54 to 3.77 | 1.19 | 0.18 | 0.972 | Sr 94% |
| 45 | 3.58 to 3.81 | 1.18 | 0.21 | 0.971 | Sr 93% |
| 46 | 3.63 to 3.86 | 1.18 | 0.20 | 0.971 | Sr 94% |
| 47 | 3.69 to 3.91 | 1.15 | 0.18 | 0.970 | Sr 93% |
| 48 | 3.73 to 3.93 | 1.16 | 0.19 | 0.969 | Sr 93% |
| 49 | 3.81 to 4.04 | 1.15 | 0.18 | 0.968 | Sr 93% |
| 50 | 3.85 to 4.11 | 1.19 | 0.20 | 0.968 | Sr 93% |
| 51 | 3.91 to 4.20 | 1.26 | 0.16 | 0.966 | Sr 93% |
| 52 | 3.94 to 4.25 | 1.22 | 0.18 | 0.965 | Sr 91% |
| 53 | 3.99 to 4.33 | 1.22 | 0.11 | 0.964 | Sr 92% |
| 54 | 4.06 to 4.37 | 1.25 | 0.11 | 0.963 | Sr 92% |
| 55 | 4.13 to 4.41 | 1.23 | 0.11 | 0.962 | Sr 92% |
| 56 | 4.18 to 4.44 | 1.19 | 0.11 | 0.961 | Sr 92% |
| 57 | 4.22 to 4.47 | 1.18 | 0.14 | 0.960 | Sr 93% |
| 58 | 4.25 to 4.54 | 1.22 | 0.15 | 0.959 | Sr 92% |
| 59 | 4.29 to 4.64 | 1.25 | 0.13 | 0.958 | Sr 93% |
| 60 | 4.32 to 4.67 | 1.29 | 0.12 | 0.958 | Sr 93% |
| 61 | 4.40 to 4.79 | 1.32 | 0.12 | 0.957 | Sr 92% |
| 62 | 4.43 to 4.91 | 1.30 | 0.11 | 0.955 | Sr 92% |
| 63 | 4.46 to 5.00 | 1.35 | 0.11 | 0.954 | Sr 92% |
| 64 | 4.50 to 5.09 | 1.26 | 0.17 | 0.953 | Sr 92% |
| 65 | 4.52 to 5.21 | 1.30 | 0.17 | 0.952 | Sr 92% |
| 66 | 4.57 to 5.28 | 1.22 | 0.07 | 0.951 | Sr 92% |
| 67 | 4.64 to 5.29 | 1.21 | 0.07 | 0.950 | Sr 92% |
| 68 | 4.71 to 5.38 | 1.21 | 0.10 | 0.949 | Sr 93% |
| 69 | 4.79 to 5.48 | 1.19 | 0.08 | 0.947 | Sr 93% |
| 70 | 4.83 to 5.48 | 1.16 | 0.04 | 0.946 | Sr 93% |
| 71 | 4.91 to 5.53 | 1.15 | 0.04 | 0.944 | Sr 92% |
| 72 | 4.95 to 5.59 | 1.17 | 0.05 | 0.943 | Sr 93% |
| 73 | 5.69 to 5.87 | 1.76 | 0.11 | 0.932 | S 80% |
| 74 | 5.75 to 5.89 | 1.76 | 0.13 | 0.931 | S 80% |
| 75 | 5.77 to 5.95 | 1.74 | 0.11 | 0.930 | S 81% |
| 76 | 5.84 to 6.00 | 1.74 | 0.10 | 0.929 | S 81% |
| 77 | 5.86 to 6.04 | 1.73 | 0.11 | 0.928 | S 83% |
| 78 | 5.87 to 6.08 | 1.78 | 0.08 | 0.927 | S 82% |
| 79 | 5.90 to 6.11 | 1.76 | 0.06 | 0.927 | S 82% |
| 80 | 5.90 to 6.15 | 1.76 | 0.07 | 0.926 | S 82% |
| 81 | 5.92 to 6.18 | 1.73 | 0.08 | 0.925 | S 82% |
| 82 | 5.93 to 6.22 | 1.70 | 0.07 | 0.925 | S 82% |
| 83 | 5.95 to 6.26 | 1.73 | 0.07 | 0.924 | S 82% |
| 84 | 6.03 to 6.32 | 1.68 | 0.07 | 0.923 | S 80% |
| 85 | 6.05 to 6.37 | 1.71 | 0.09 | 0.921 | S 79% |
| 86 | 6.15 to 6.43 | 1.69 | 0.09 | 0.920 | S 79% |
| 87 | 6.19 to 6.47 | 1.69 | 0.07 | 0.918 | S 78% |
| 88 | 6.32 to 6.50 | 1.71 | 0.08 | 0.917 | S 78% |
| 89 | 6.43 to 6.53 | 1.67 | 0.07 | 0.915 | S 83% |
| 90 | 6.50 to 6.61 | 1.70 | 0.06 | 0.913 | S 79% |
| 91 | 6.55 to 6.69 | 1.75 | 0.08 | 0.911 | S 80% |
| 92 | 6.57 to 6.71 | 1.71 | 0.06 | 0.910 | S 83% |
| 93 | 6.60 to 6.73 | 1.71 | 0.06 | 0.910 | S 83% |
| 94 | 6.63 to 6.76 | 1.71 | 0.08 | 0.909 | S 83% |
| 95 | 6.67 to 6.78 | 1.69 | 0.09 | 0.909 | S 83% |
| 96 | 6.68 to 6.82 | 1.67 | 0.08 | 0.908 | S 81% |
| 97 | 6.74 to 6.84 | 1.65 | 0.08 | 0.907 | S 81% |
| 98 | 6.78 to 6.93 | 1.65 | 0.08 | 0.906 | S 76% |
| 99 | 6.84 to 7.01 | 1.67 | 0.07 | 0.904 | S 72% |
| 100 | 6.85 to 7.06 | 1.65 | 0.07 | 0.903 | S 74% |
| 101 | 6.89 to 7.08 | 1.65 | 0.07 | 0.902 | S 74% |
| 102 | 6.91 to 7.10 | 1.63 | 0.11 | 0.901 | S 74% |
| 103 | 6.96 to 7.12 | 1.60 | 0.13 | 0.901 | S 73% |
| 104 | 6.98 to 7.17 | 1.56 | 0.14 | 0.900 | S 77% |
| 105 | 7.04 to 7.22 | 1.64 | 0.07 | 0.899 | S 71% |
| 106 | 7.09 to 7.27 | 1.63 | 0.12 | 0.897 | S 72% |
| 107 | 7.15 to 7.36 | 1.65 | 0.11 | 0.896 | S 69% |
| 108 | 7.19 to 7.44 | 1.80 | 0.29 | 0.894 | S 58% |
| 109 | 7.39 to 7.86 | 2.03 | 0.31 | 0.886 | N 73% |
| 110 | 7.45 to 8.06 | 2.11 | 0.53 | 0.881 | N 86% |
| 111 | 7.47 to 8.10 | 2.07 | 0.50 | 0.880 | N 85% |
| 112 | 7.53 to 8.19 | 1.93 | 0.41 | 0.878 | N 84% |
| 113 | 7.55 to 8.22 | 1.71 | 0.40 | 0.877 | N 83% |
| 114 | 7.61 to 8.31 | 1.59 | 0.24 | 0.876 | N 77% |
| 115 | 7.75 to 8.35 | 1.58 | 0.23 | 0.874 | N 82% |
| 116 | 7.81 to 8.35 | 1.60 | 0.19 | 0.873 | N 85% |
| 117 | 7.84 to 8.38 | 1.51 | 0.13 | 0.872 | N 83% |
| 118 | 7.88 to 8.48 | 1.45 | 0.24 | 0.870 | N 82% |
| 119 | 7.90 to 8.54 | 1.53 | 0.17 | 0.868 | N 83% |
| 120 | 7.96 to 8.59 | 1.58 | 0.23 | 0.867 | N 78% |
| 121 | 8.48 to 8.76 | 1.24 | 0.48 | 0.855 | N 74% |
| 122 | 8.61 to 8.81 | 1.07 | 0.41 | 0.852 | N 74% |
| 123 | 8.76 to 8.94 | 1.28 | 0.32 | 0.848 | N 71% |
| 124 | 8.86 to 9.07 | 1.32 | 0.27 | 0.845 | N 75% |
| 125 | 8.94 to 9.09 | 1.27 | 0.28 | 0.843 | N 78% |
| 126 | 8.98 to 9.13 | 1.23 | 0.30 | 0.842 | N 78% |
| 127 | 9.06 to 9.20 | 1.28 | 0.24 | 0.840 | N 78% |
| 128 | 9.11 to 9.34 | 1.28 | 0.23 | 0.838 | N 78% |
| 129 | 9.13 to 9.37 | 1.28 | 0.23 | 0.836 | N 75% |
| 130 | 9.21 to 9.49 | 1.34 | 0.13 | 0.832 | N 69% |
| 131 | 9.23 to 9.90 | 1.27 | 0.14 | 0.827 | N 69% |
| 132 | 9.26 to 10.16 | 1.15 | 0.25 | 0.823 | N 70% |
| 133 | 9.59 to 10.46 | 0.82 | 0.23 | 0.807 | N 69% |
| 134 | 9.75 to 10.96 | 0.67 | 0.27 | 0.800 | N 74% |
| 135 | 9.80 to 11.08 | 0.61 | 0.24 | 0.797 | N 83% |
| 136 | 9.85 to 11.11 | 0.63 | 0.28 | 0.796 | N 82% |
| 137 | 9.92 to 11.22 | 0.72 | 0.32 | 0.792 | N 81% |
| 138 | 9.99 to 11.27 | 0.77 | 0.32 | 0.790 | N 79% |
| 139 | 10.03 to 11.57 | 0.56 | 0.32 | 0.782 | N 72% |
| 140 | 10.27 to 11.87 | 0.52 | 0.29 | 0.776 | N 79% |
| 141 | 10.28 to 11.88 | 0.35 | 0.17 | 0.774 | N 78% |
| 142 | 10.38 to 11.95 | 0.36 | 0.26 | 0.769 | N 78% |
| 143 | 10.50 to 12.04 | 0.37 | 0.26 | 0.764 | N 76% |
| 144 | 10.63 to 12.34 | 0.40 | 0.38 | 0.755 | N 75% |
| 145 | 13.11 to 13.37 | 0.99 | 0.04 | 0.698 | H 80% |
| 146 | 13.44 to 13.90 | 2.55 | 0.15 | 0.681 | H 57% |
| 147 | 14.43 to 14.80 | 1.12 | 0.35 | 0.646 | H 80% |
| 148 | 14.66 to 14.91 | 0.67 | 0.36 | 0.641 | H 85% |
| 149 | 14.92 to 15.76 | 1.15 | 0.03 | 0.620 | H 90% |
| 150 | 15.65 to 16.27 | 1.12 | 0.02 | 0.596 | H 87% |
| 151 | 16.78 to 17.37 | 0.81 | 0.03 | 0.557 | H 94% |
| 152 | 16.81 to 17.41 | 0.84 | 0.03 | 0.555 | H 94% |
| 153 | 17.13 to 17.57 | 0.81 | 0.02 | 0.544 | H 94% |
| 154 | 17.14 to 17.64 | 0.81 | 0.03 | 0.542 | H 94% |
| 155 | 17.57 to 17.85 | 0.82 | 0.04 | 0.533 | H 92% |
| 156 | 17.58 to 17.89 | 0.84 | 0.04 | 0.531 | H 91% |
| 157 | 17.72 to 18.01 | 0.85 | 0.04 | 0.527 | H 91% |
| 158 | 17.73 to 18.02 | 0.88 | 0.03 | 0.526 | H 91% |
| 159 | 18.46 to 18.87 | 1.29 | 0.02 | 0.499 | H 92% |
| 160 | 18.48 to 18.93 | 1.30 | 0.02 | 0.498 | H 92% |
| 161 | 18.49 to 18.99 | 1.27 | 0.05 | 0.497 | H 94% |
| 162 | 18.52 to 19.01 | 1.28 | 0.05 | 0.496 | H 94% |
| 163 | 18.58 to 19.05 | 1.26 | 0.07 | 0.494 | H 94% |
| 164 | 18.59 to 19.09 | 1.29 | 0.03 | 0.493 | H 94% |
| 165 | 18.61 to 19.12 | 1.34 | 0.04 | 0.492 | H 94% |
| 166 | 18.63 to 19.25 | 1.32 | 0.03 | 0.489 | H 94% |
| 167 | 18.71 to 19.31 | 1.31 | 0.05 | 0.488 | H 94% |
| 168 | 18.90 to 19.43 | 1.32 | 0.02 | 0.482 | H 93% |
| 169 | 98.14 to 98.19 | 0.06 | 0.00 | 0.000 | H 93% |
| 170 | 98.15 to 98.20 | 0.06 | 0.00 | 0.000 | H 93% |
| 171 | 98.15 to 98.21 | 0.05 | 0.00 | 0.000 | H 93% |
| 172 | 98.16 to 98.21 | 0.06 | 0.00 | 0.000 | H 93% |
| 173 | 98.20 to 98.25 | 0.06 | 0.00 | 0.000 | H 93% |
| 174 | 98.20 to 98.25 | 0.06 | 0.00 | 0.000 | H 93% |
| 175 | 98.21 to 98.26 | 0.06 | 0.00 | 0.000 | H 93% |
| 176 | 98.21 to 98.26 | 0.06 | 0.00 | 0.000 | H 93% |
| 177 | 98.65 to 98.71 | 0.05 | 0.00 | 0.000 | H 93% |
| 178 | 98.65 to 98.72 | 0.05 | 0.00 | 0.000 | H 94% |
| 179 | 98.90 to 98.98 | 0.09 | 0.00 | 0.000 | H 94% |
| 180 | 99.67 to 99.77 | 0.05 | 0.00 | 0.000 | H 94% |

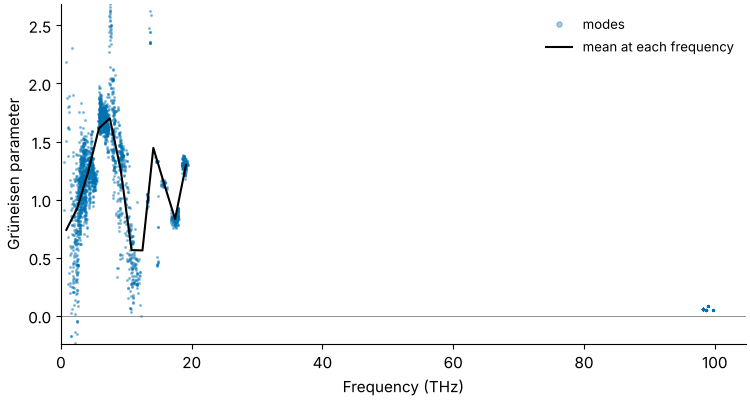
The volume Grüneisen parameters of 2,500 modes of S14 picked at random from the mesh, of which 15 lie outside the plot. A positive one softens as the crystal swells. Modes with a negative one hold 1.0% of the heat capacity at 300 K.

#### Expansion to first order

Warming at a fixed cell builds up a thermal pressure, positive in compression, whose slope with temperature is Σ c·γᵢ/V over the modes, where c is a mode's heat capacity. Letting the cell yield turns that into α = S·Σ c·γ/V. At 300 K, Cv = 2.4345 k per atom and V = 19.155 Å³ per atom, so Cv/V = 1.7547 MPa/K.

| Direction | γ, weighted by heat capacity | Thermal pressure's slope (MPa/K) | α (10⁻⁶/K) |
| --- | --- | --- | --- |
| xx | 0.921 | 1.616 | 9.27 |
| yy | 1.403 | 2.461 | 13.80 |
| zz | 1.417 | 2.486 | 15.67 |
| yz | 0.000 | 0.000 | 0.00 |
| xz | 0.093 | 0.163 | 8.33 |
| xy | 0.000 | 0.000 | 0.00 |

The first three add up to a volume coefficient of 38.7×10⁻⁶/K, and the shears are engineering strains. The tensor's principal values are 7.2, 13.8, 17.7×10⁻⁶/K. Zero-point motion alone swells the static cell by 0.84% in volume. The heat capacity at constant pressure adds T·V·α·C·α, which is 0.0371 k per atom at 300 K.

| T (K) | γ = αBV/Cv | α along a (10⁻⁶/K) | along b | along c | α volume | Volume over the static one (%) | Cp (J/(K mol of atoms)) |
| --- | --- | --- | --- | --- | --- | --- | --- |
| 30 | 0.892 | 0.51 | 1.26 | 0.80 | 2.58 | 0.841 | 1.828 |
| 40 | 0.965 | 1.12 | 2.39 | 1.64 | 5.18 | 0.845 | 3.389 |
| 50 | 1.028 | 1.89 | 3.57 | 2.66 | 8.14 | 0.851 | 5.004 |
| 75 | 1.130 | 3.79 | 6.38 | 5.32 | 15.53 | 0.881 | 8.688 |
| 100 | 1.175 | 5.20 | 8.66 | 7.63 | 21.54 | 0.928 | 11.600 |
| 125 | 1.194 | 6.19 | 10.31 | 9.48 | 26.04 | 0.987 | 13.818 |
| 150 | 1.203 | 6.93 | 11.45 | 10.96 | 29.41 | 1.057 | 15.524 |
| 200 | 1.208 | 8.00 | 12.77 | 13.12 | 33.99 | 1.216 | 17.924 |
| 250 | 1.208 | 8.74 | 13.44 | 14.56 | 36.85 | 1.394 | 19.486 |
| 300 | 1.208 | 9.27 | 13.80 | 15.54 | 38.74 | 1.583 | 20.551 |
| 350 | 1.208 | 9.65 | 14.02 | 16.23 | 40.03 | 1.780 | 21.307 |
| 400 | 1.207 | 9.92 | 14.16 | 16.72 | 40.94 | 1.983 | 21.867 |
| 450 | 1.207 | 10.13 | 14.26 | 17.08 | 41.61 | 2.189 | 22.297 |
| 500 | 1.206 | 10.29 | 14.32 | 17.35 | 42.10 | 2.399 | 22.641 |
| 600 | 1.204 | 10.51 | 14.41 | 17.72 | 42.78 | 2.824 | 23.174 |
| 700 | 1.202 | 10.66 | 14.46 | 17.94 | 43.22 | 3.254 | 23.594 |
| 800 | 1.198 | 10.77 | 14.49 | 18.10 | 43.51 | 3.687 | 23.956 |
| 900 | 1.194 | 10.86 | 14.51 | 18.20 | 43.72 | 4.124 | 24.287 |
| 1000 | 1.190 | 10.93 | 14.52 | 18.27 | 43.87 | 4.562 | 24.595 |

Under 30 K the mesh is too coarse for the few modes that count.

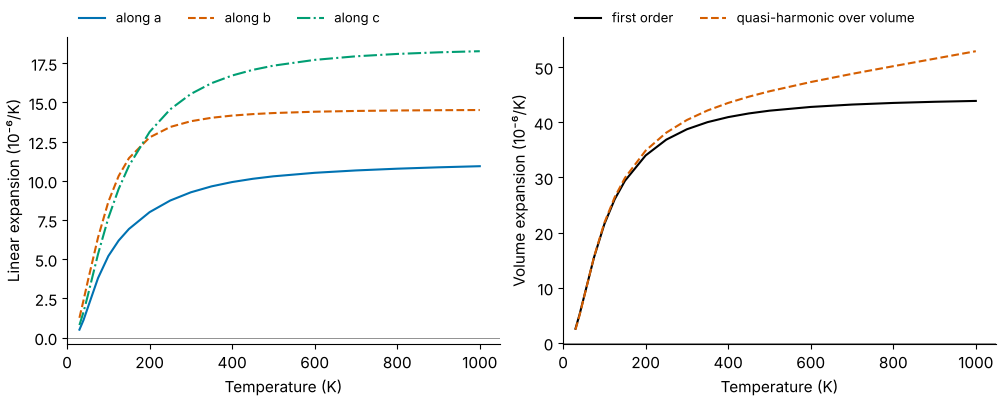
The coefficients of thermal expansion of S14, along the conventional cell's axes to first order (left) and of its volume (right). The quasi-harmonic curve ends where its least free energy leaves the volumes in the fit, or at 1,000 K.

#### The quasi-harmonic approximation over volume

At each of these volumes the cell's shape and the atoms were relaxed in the static potential, and the phonons were calculated again. Energies are in meV per atom, the static one being measured from the static minimum.

| Change (%) | Volume (Å³/atom) | Static energy | Static pressure (GPa) | Lowest mode (THz) | Mean (THz) | Phonons' free energy at 0 K | 300 K | 600 K | 900 K | In the fit |
| --- | --- | --- | --- | --- | --- | --- | --- | --- | --- | --- |
| −3.5 | 18.485 | 4.27 | 2.104 | 0.26i | 13.734 | 85.20 | 46.89 | −56.60 | −196.09 | yes |
| −2.0 | 18.772 | 1.36 | 1.155 | 0.27i | 13.591 | 84.31 | 45.34 | −59.32 | −200.04 | yes |
| −1.0 | 18.964 | 0.33 | 0.563 | 0.27i | 13.499 | 83.74 | 44.31 | −61.13 | −202.68 | yes |
| 0.0 | 19.155 | 0.00 | 0.000 | 0.28i | 13.410 | 83.19 | 43.30 | −62.93 | −205.30 | yes |
| 1.0 | 19.347 | 0.32 | −0.534 | 0.30i | 13.323 | 82.65 | 42.25 | −64.82 | −208.07 | yes |
| 2.0 | 19.538 | 1.26 | −1.035 | 0.31i | 13.236 | 82.11 | 41.18 | −66.74 | −210.88 | yes |
| 3.5 | 19.826 | 3.76 | −1.739 | 0.30i | 13.125 | 81.42 | 39.88 | −69.05 | −214.25 | yes |
| 5.0 | 20.113 | 7.47 | −2.398 | 0.31i | 13.004 | 80.67 | 38.32 | −71.88 | −218.40 | yes |
| 7.0 | 20.496 | 14.16 | −3.182 | 0.34i | 12.856 | 79.75 | 36.34 | −75.49 | −223.68 | yes |
| 9.5 | 20.975 | 24.99 | −4.043 | 0.37i | 12.692 | 78.74 | 33.97 | −79.88 | −230.15 | yes |

Modes that are imaginary or under 0.1 THz are left out of the sums, and take their entropy with them. So the fit uses the longest run of volumes round the static one in which a real lowest mode keeps a third of its frequency, the share that is left out changes by under 0.05%, the cell relaxed, and the results lie on smooth curves.

The static energy is fitted by a third-order Birch–Murnaghan curve, which gives the calculated pressures within 0.01 GPa, and the phonons' free energy by a parabola, which misses it at 300 K by at most 0.103 meV per atom. Their sum F is least at the equilibrium volume. There B = V·∂²F/∂V², α = (∂s/∂V)/B with s the entropy, and Cp = Cv + T·V·B·α².

| T (K) | Volume (Å³/atom) | B (GPa) | α volume (10⁻⁶/K) | The same to first order | Cp (J/(K mol of atoms)) |
| --- | --- | --- | --- | --- | --- |
| 0 | 19.3141 | 54.0 | 0.0 | 0.0 | 0.000 |
| 50 | 19.3165 | 53.9 | 8.1 | 8.1 | 5.085 |
| 75 | 19.3222 | 53.8 | 15.6 | 15.5 | 8.801 |
| 100 | 19.3315 | 53.6 | 21.8 | 21.5 | 11.719 |
| 125 | 19.3433 | 53.3 | 26.4 | 26.0 | 13.934 |
| 150 | 19.3570 | 53.1 | 29.9 | 29.4 | 15.633 |
| 200 | 19.3888 | 52.6 | 34.9 | 34.0 | 18.021 |
| 250 | 19.4242 | 52.0 | 38.1 | 36.9 | 19.571 |
| 300 | 19.4622 | 51.5 | 40.4 | 38.7 | 20.626 |
| 350 | 19.5027 | 51.0 | 42.1 | 40.0 | 21.376 |
| 400 | 19.5444 | 50.4 | 43.5 | 40.9 | 21.930 |
| 450 | 19.5874 | 49.9 | 44.6 | 41.6 | 22.358 |
| 500 | 19.6316 | 49.4 | 45.6 | 42.1 | 22.703 |
| 600 | 19.7231 | 48.3 | 47.3 | 42.8 | 23.245 |
| 700 | 19.8183 | 47.2 | 48.8 | 43.2 | 23.684 |
| 800 | 19.9167 | 46.2 | 50.2 | 43.5 | 24.077 |
| 900 | 20.0182 | 45.1 | 51.5 | 43.7 | 24.447 |
| 1000 | 20.1227 | 44.1 | 52.9 | 43.9 | 24.806 |

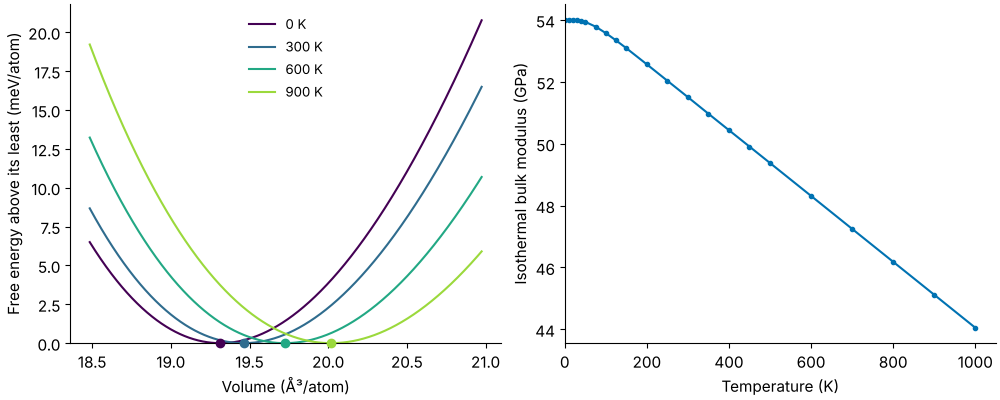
The fitted quasi-harmonic free energy of S14 against volume, each curve measured from its own lowest value, with a dot on each minimum that lies inside the range (left). The bulk modulus is the curvature at the minimum (right).

#### Error bars

The first-order calculation was repeated with a supercell of 240 atoms, a mesh of 8×6×2 and strains of ±1.0%. Its lowest mode is 0.32 THz. At 300 K the two runs give the following.

| Run | α along a (10⁻⁶/K) | along b | along c | α volume | γ = αBV/Cv | Static B (GPa) | Cp (J/(K mol of atoms)) | Entropy (J/(K mol of atoms)) |
| --- | --- | --- | --- | --- | --- | --- | --- | --- |
| Main | 9.27 | 13.80 | 15.54 | 38.74 | 1.21 | 54.72 | 20.55 | 25.98 |
| Repeated | 9.19 | 14.29 | 15.08 | 38.59 | 1.20 | 54.65 | 20.55 | 26.02 |

The fit over volume was repeated without an outer volume.

| Fit | B (GPa) | α volume (10⁻⁶/K) |
| --- | --- | --- |
| All volumes | 51.51 | 40.42 |
| Without the smallest | 51.52 | 40.40 |
| Without the largest | 51.57 | 40.34 |

| Value | Source | Arithmetic | Change |
| --- | --- | --- | --- |
| Volume expansion, first order (10⁻⁶/K) | supercell, mesh and strain | 38.59 − 38.74 | −0.15 |
| Volume expansion, first order (10⁻⁶/K) | the two theories | 40.42 − 38.74 | 1.68 |
| Volume expansion, quasi-harmonic over volume (10⁻⁶/K) | the two theories | 38.74 − 40.42 | −1.68 |
| Volume expansion, quasi-harmonic over volume (10⁻⁶/K) | the fit's range | 40.34 − 40.42 | −0.08 |
| Grüneisen parameter, αBV/Cv | supercell, mesh and strain | 1.20 − 1.21 | −0.01 |
| Grüneisen parameter, αBV/Cv | the two theories | 1.68 × 0.0312, which is BV/Cv in 10⁶ K | 0.05 |
| Cp (J/(K mol of atoms)) | supercell, mesh and strain | 20.55 − 20.55 | 0.00 |
| Cp (J/(K mol of atoms)) | the expansion's bar | 2 × 1.69/38.74 × 0.31, which is Cp − Cv | 0.03 |
| Vibrational entropy (J/(K mol of atoms)) | supercell, mesh and strain | 26.02 − 25.98 | 0.04 |
| Static bulk modulus (GPa) | supercell, mesh and strain | 54.65 − 54.72 | −0.07 |
| Bulk modulus, quasi-harmonic over volume (GPa) | the fit's range | 51.57 − 51.51 | 0.06 |

A value's bar is the root of the sum of the squares of its changes, and at least one in the last place that is printed.

### The polymorph's values

| At 300 K | Value | Error bar | The bar covers |
| --- | --- | --- | --- |
| Volume expansion, first order (10⁻⁶/K) | 38.7 | ±1.7 | supercell, mesh and strain; the two theories |
| Volume expansion, quasi-harmonic over volume (10⁻⁶/K) | 40.4 | ±1.7 | the two theories; the fit's range |
| Grüneisen parameter, αBV/Cv | 1.21 | ±0.05 | supercell, mesh and strain; the two theories |
| Cp (J/(K mol of atoms)) | 20.55 | ±0.03 | supercell, mesh and strain; the expansion's bar |
| Vibrational entropy (J/(K mol of atoms)) | 25.98 | ±0.04 | supercell, mesh and strain |
| Static bulk modulus (GPa) | 54.7 | ±0.1 | supercell, mesh and strain |
| Bulk modulus, quasi-harmonic over volume (GPa) | 51.5 | ±0.1 | the fit's range |
| Cp (J/(g K)) | 0.462 | ±0.001 | supercell, mesh and strain; the expansion's bar |
| Debye temperature of the hot limit, from the mean square frequency (K) | 1660 | not calculated | nothing |

The linear expansion of S14 at 300 K, to first order and in 10⁻⁶/K, is:

| Run | Along a | Along b | Along c | Least principal value | Middle | Greatest |
| --- | --- | --- | --- | --- | --- | --- |
| Main | 9.3 | 13.8 | 15.5 | 7.2 | 13.8 | 17.7 |
| Repeated with other settings | 9.2 | 14.3 | 15.1 | 8.9 | 14.3 | 15.4 |

As a test, six supercells were drawn from the harmonic phonons' own distribution of displacements, with zero-point motion. This is the rms force that the harmonic constants miss in them, as a share of the whole, at the first of 100, 300 and 600 K where it passes 40%. A large share need not shift an element's mean frequency much.

| T (K) | All atoms of S14 | H | N | S | Sr |
| --- | --- | --- | --- | --- | --- |
| 100 | 55% | 56% | 56% | 13% | 26% |

No bar covers anharmonicity beyond the quasi-harmonic level or the functional's error. With the force constants interpolated between the supercell's own wave vectors, S14 has imaginary modes down to 0.62i THz, which are left out of any sum that meets them. At q = (1/5, 0, 0) in the conventional cell's reciprocal axes, interpolation gives 0.62i THz, and a supercell that holds that wave vector gives 0.75 THz. So that mode is an artefact of the interpolation. False softness tends to overstate the atoms' thermal motion, and makes other values that hang on the lowest modes less sure. In S14 55% of the rms force at 100 K isn't harmonic, so its values at that temperature and above are rough. No separate long-range electric term is added to the phonons, so the splitting of longitudinal from transverse optical modes is missing at Γ and rough near it. Values above room temperature assume that the phase survives.

## Powder patterns and thermal motion of polymorph S14

DFT here is VASP in r²SCAN+rVV10.

The phonons here are calculated in the learned interatomic potential that was used for the structure search.

A powder pattern is how a laboratory would recognise the phase. The lines' places follow from the cell by Bragg's law, λ = 2d sin θ, and their strengths from the structure factor F = Σ f·exp(−2π² g·U·g)·exp(2πi g·r), summed over the atoms. Here g is the reciprocal vector of length 1/d, r an atom's place, U its tensor of mean square displacements, and f its scattering strength. For X-rays f starts at the atomic number and falls with sin θ/λ, and for neutrons it's a fixed length, which doesn't grow with the atomic number. Both come from standard tables for neutral, natural atoms. The wavelength is set to λ = 1.5406 Å (copper Kα₁) throughout.

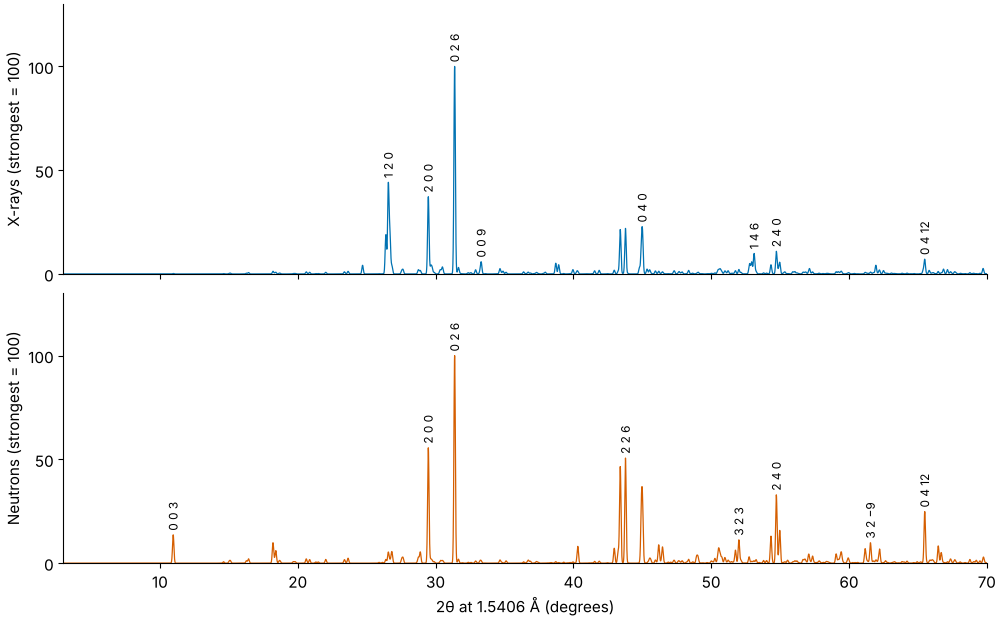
The calculated powder pattern of S14, for X-rays (top) and neutrons (bottom). Lines are given a full width of 0.12°, and some strong peaks are labelled, in the conventional cell of S14, by the reflection that adds the most at their top.

### Polymorph S14

DFT's static cell, in Pm, has a = 6.026, b = 8.013 and c = 24.035 Å, with α = 90.0°, β = 90.9° and γ = 90.0°. The thermal strain comes from the learned potential's phonons in twelve strained cells. To first order it is the elastic compliance times Σ E·γ/V, where E is a mode's energy with its zero-point part, γ its Grüneisen tensor and V the volume. At 300 K that gives 0.50%, 0.44% and 0.64% along a, b and c. The cell then has a = 6.056, b = 8.049 and c = 24.188 Å, with α = 90.0°, β = 90.7° and γ = 90.0°, which is 1.6% larger in volume. The fractional coordinates are left as DFT's.

#### Thermal motion

An atom of mass m has U = Σ E·e·e*/(m·ω²), averaged over the mesh's wave vectors and summed over the branches, where E is a mode's energy with its zero-point part and e the atom's part of its eigenvector. These come from the learned potential's harmonic phonons, on a mesh of 12×8×2. A finite mesh misses a little of the longest waves' motion. At 300 K the distinct sites have the following, in Å², with B = 8π²U for the mean.

| Element and Wyckoff letter | x | y | z | Least U | Middle | Greatest | Mean U | B |
| --- | --- | --- | --- | --- | --- | --- | --- | --- |
| H c | 0.6816 | 0.7517 | 0.7749 | 0.0144 | 0.0417 | 0.0474 | 0.0345 | 2.72 |
| H b | 0.1898 | 0.5000 | 0.8968 | 0.0143 | 0.0416 | 0.0483 | 0.0347 | 2.74 |
| H c | 0.4010 | 0.7454 | 0.4421 | 0.0155 | 0.0432 | 0.0633 | 0.0407 | 3.21 |
| H b | 0.1370 | 0.5000 | 0.5535 | 0.0142 | 0.0844 | 0.1310 | 0.0765 | 6.04 |
| H c | 0.7031 | 0.7500 | 0.1073 | 0.0144 | 0.0412 | 0.0481 | 0.0346 | 2.73 |
| H b | 0.2111 | 0.5000 | 0.2295 | 0.0144 | 0.0415 | 0.0481 | 0.0347 | 2.74 |
| H a | 0.1902 | 0.0000 | 0.8969 | 0.0144 | 0.0415 | 0.0482 | 0.0347 | 2.74 |
| H a | 0.8714 | 0.0000 | 0.5550 | 0.0136 | 0.0650 | 0.0771 | 0.0519 | 4.10 |
| H a | 0.2108 | 0.0000 | 0.2296 | 0.0145 | 0.0415 | 0.0480 | 0.0347 | 2.74 |
| N c | 0.5258 | 0.7497 | 0.7924 | 0.0097 | 0.0116 | 0.0117 | 0.0110 | 0.87 |
| N b | 0.0311 | 0.5000 | 0.8797 | 0.0098 | 0.0114 | 0.0119 | 0.0110 | 0.87 |
| N c | 0.5610 | 0.7511 | 0.4582 | 0.0104 | 0.0126 | 0.0131 | 0.0121 | 0.95 |
| N b | 0.9678 | 0.5000 | 0.5459 | 0.0099 | 0.0126 | 0.0136 | 0.0120 | 0.95 |
| N c | 0.5468 | 0.7500 | 0.1246 | 0.0098 | 0.0115 | 0.0120 | 0.0111 | 0.87 |
| N b | 0.0527 | 0.5000 | 0.2122 | 0.0097 | 0.0115 | 0.0120 | 0.0111 | 0.87 |
| N a | 0.0314 | 0.0000 | 0.8798 | 0.0098 | 0.0115 | 0.0119 | 0.0111 | 0.87 |
| N a | 0.0377 | 0.0000 | 0.5449 | 0.0100 | 0.0108 | 0.0124 | 0.0111 | 0.87 |
| N a | 0.0526 | 0.0000 | 0.2122 | 0.0097 | 0.0116 | 0.0120 | 0.0111 | 0.88 |
| S c | 0.5093 | 0.7522 | 0.6225 | 0.0077 | 0.0091 | 0.0112 | 0.0093 | 0.74 |
| S c | 0.5294 | 0.7501 | 0.9537 | 0.0078 | 0.0096 | 0.0107 | 0.0094 | 0.74 |
| S b | 0.0578 | 0.5000 | 0.3827 | 0.0076 | 0.0098 | 0.0110 | 0.0095 | 0.75 |
| S b | 0.0183 | 0.5000 | 0.7174 | 0.0079 | 0.0096 | 0.0108 | 0.0094 | 0.75 |
| S b | 0.0352 | 0.5000 | 0.0508 | 0.0078 | 0.0096 | 0.0107 | 0.0094 | 0.74 |
| S c | 0.5509 | 0.7499 | 0.2865 | 0.0078 | 0.0098 | 0.0111 | 0.0096 | 0.76 |
| S a | 0.0604 | 0.0000 | 0.3824 | 0.0074 | 0.0102 | 0.0109 | 0.0095 | 0.75 |
| S a | 0.0112 | 0.0000 | 0.7179 | 0.0080 | 0.0096 | 0.0108 | 0.0095 | 0.75 |
| S a | 0.0352 | 0.0000 | 0.0508 | 0.0078 | 0.0096 | 0.0107 | 0.0094 | 0.74 |
| Sr c | 0.0330 | 0.7501 | 0.9583 | 0.0075 | 0.0088 | 0.0111 | 0.0091 | 0.72 |
| Sr b | 0.5201 | 0.5000 | 0.7140 | 0.0073 | 0.0089 | 0.0111 | 0.0091 | 0.72 |
| Sr c | 0.1235 | 0.7498 | 0.8065 | 0.0074 | 0.0094 | 0.0103 | 0.0090 | 0.71 |
| Sr b | 0.6277 | 0.5000 | 0.8653 | 0.0073 | 0.0093 | 0.0102 | 0.0089 | 0.70 |
| Sr c | 0.0106 | 0.7503 | 0.6246 | 0.0081 | 0.0086 | 0.0125 | 0.0098 | 0.77 |
| Sr b | 0.5530 | 0.5000 | 0.3792 | 0.0078 | 0.0091 | 0.0115 | 0.0095 | 0.75 |
| Sr c | 0.9640 | 0.7520 | 0.4701 | 0.0074 | 0.0095 | 0.0126 | 0.0098 | 0.77 |
| Sr b | 0.5653 | 0.5000 | 0.5351 | 0.0070 | 0.0100 | 0.0138 | 0.0103 | 0.81 |
| Sr c | 0.0539 | 0.7497 | 0.2904 | 0.0074 | 0.0087 | 0.0114 | 0.0092 | 0.72 |
| Sr b | 0.5383 | 0.5000 | 0.0460 | 0.0074 | 0.0088 | 0.0111 | 0.0091 | 0.72 |
| Sr c | 0.1453 | 0.7500 | 0.1392 | 0.0072 | 0.0094 | 0.0103 | 0.0090 | 0.71 |
| Sr b | 0.6489 | 0.5000 | 0.1977 | 0.0074 | 0.0097 | 0.0103 | 0.0091 | 0.72 |
| Sr a | 0.5153 | 0.0000 | 0.7141 | 0.0073 | 0.0089 | 0.0110 | 0.0091 | 0.72 |
| Sr a | 0.6281 | 0.0000 | 0.8652 | 0.0073 | 0.0093 | 0.0103 | 0.0089 | 0.71 |
| Sr a | 0.5553 | 0.0000 | 0.3794 | 0.0080 | 0.0090 | 0.0122 | 0.0097 | 0.77 |
| Sr a | 0.4393 | 0.0000 | 0.5321 | 0.0081 | 0.0091 | 0.0100 | 0.0091 | 0.72 |
| Sr a | 0.5383 | 0.0000 | 0.0460 | 0.0074 | 0.0088 | 0.0111 | 0.0091 | 0.72 |
| Sr a | 0.6488 | 0.0000 | 0.1977 | 0.0074 | 0.0096 | 0.0103 | 0.0091 | 0.72 |

| T (K) | Mean U of H | Mean U of N | Mean U of S | Mean U of Sr |
| --- | --- | --- | --- | --- |
| 0 | 0.0252 | 0.0044 | 0.0028 | 0.0018 |
| 100 | 0.0278 | 0.0057 | 0.0041 | 0.0035 |
| 200 | 0.0332 | 0.0082 | 0.0066 | 0.0063 |
| 300 | 0.0406 | 0.0113 | 0.0094 | 0.0093 |
| 400 | 0.0490 | 0.0145 | 0.0123 | 0.0123 |
| 600 | 0.0674 | 0.0212 | 0.0182 | 0.0183 |
| 900 | 0.0967 | 0.0315 | 0.0272 | 0.0274 |

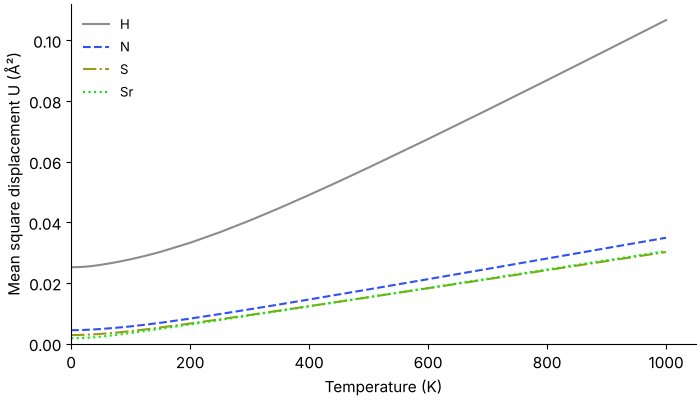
The harmonic mean square displacement along one direction in S14, averaged over directions and over each element's atoms. What remains at 0 K is zero-point motion.

#### The strongest X-ray line, worked through

For 0 2 6, d = 2.8480 Å, so 2θ = 31.38° and sin θ/λ = 0.1756 per Å. Each element's sum is over its atoms in the calculated cell of 60, and holds their phases and thermal factors.

| Element | f (electrons) | Sum, real part | Imaginary part |
| --- | --- | --- | --- |
| H | 0.64 | −0.161 | 8.206 |
| N | 4.96 | −0.925 | 11.608 |
| S | 11.80 | −0.972 | 11.334 |
| Sr | 31.05 | −1.741 | 22.234 |

Adding f times each sum gives |F| = 889.6 electrons. The line's strength is |F|² times the number of equivalent reflections, 4, times the Lorentz and polarisation factor (1 + cos²2θ)/(sin²θ·cos θ) = 24.5. Neutrons have the same form without the factor 1 + cos²2θ.

#### Lines

From 2θ = 3.1° to 70°, 116 distinct reflections reach 1% of the strongest for X-rays or for neutrons. Reflections that overlap are listed apart.

| h k l | d (Å) | 2θ (°) | Equivalents | X-ray F (electrons) | X-ray strength (strongest = 100) | Neutron F (fm) | Neutron strength (strongest = 100) |
| --- | --- | --- | --- | --- | --- | --- | --- |
| 0 0 3 | 8.0621 | 10.97 | 2 | 21.4 | 0.3 | 50.3 | 13.7 |
| 1 0 1 | 5.8584 | 15.11 | 2 | 34.6 | 0.3 | 19.5 | 1.1 |
| 1 0 −2 | 5.4404 | 16.28 | 2 | 38.4 | 0.4 | 21.7 | 1.2 |
| 1 0 2 | 5.3897 | 16.43 | 2 | 52.9 | 0.7 | 29.3 | 2.1 |
| 1 0 −3 | 4.8695 | 18.20 | 2 | 81.0 | 1.3 | 70.2 | 9.8 |
| 1 0 3 | 4.8151 | 18.41 | 2 | 64.7 | 0.8 | 55.0 | 5.9 |
| 1 0 −4 | 4.3041 | 20.62 | 2 | 82.5 | 1.0 | 36.3 | 2.1 |
| 1 0 4 | 4.2541 | 20.86 | 2 | 74.1 | 0.8 | 33.7 | 1.7 |
| 0 0 6 | 4.0311 | 22.03 | 2 | 78.0 | 0.8 | 36.3 | 1.8 |
| 1 0 −5 | 3.8013 | 23.38 | 2 | 89.1 | 0.9 | 32.8 | 1.3 |
| 1 0 5 | 3.7582 | 23.66 | 2 | 99.4 | 1.1 | 40.3 | 1.9 |
| 0 2 3 | 3.6007 | 24.71 | 4 | 142.8 | 4.3 | 0.8 | 0.0 |
| 1 0 −6 | 3.3739 | 26.40 | 2 | 460.2 | 19.4 | 43.0 | 1.8 |
| 1 2 0 | 3.3517 | 26.57 | 4 | 491.4 | 43.5 | 52.5 | 5.3 |
| 1 0 6 | 3.3377 | 26.69 | 2 | 470.7 | 19.8 | 37.4 | 1.3 |
| 1 2 −1 | 3.3229 | 26.81 | 4 | 119.5 | 2.5 | 43.9 | 3.6 |
| 1 2 1 | 3.3171 | 26.86 | 4 | 107.2 | 2.0 | 37.4 | 2.6 |
| 1 2 −2 | 3.2354 | 27.55 | 4 | 95.1 | 1.5 | 33.3 | 2.0 |
| 1 2 2 | 3.2246 | 27.64 | 4 | 110.1 | 2.0 | 37.1 | 2.5 |
| 1 2 −3 | 3.1021 | 28.76 | 4 | 115.6 | 2.0 | 40.7 | 2.7 |
| 1 2 3 | 3.0879 | 28.89 | 4 | 102.6 | 1.6 | 56.4 | 5.2 |
| 2 0 0 | 3.0279 | 29.48 | 2 | 726.1 | 38.1 | 266.5 | 55.9 |
| 2 0 −1 | 3.0088 | 29.67 | 2 | 218.6 | 3.4 | 43.3 | 1.5 |
| 2 0 1 | 3.0002 | 29.75 | 2 | 194.8 | 2.7 | 38.7 | 1.2 |
| 2 0 −2 | 2.9454 | 30.32 | 2 | 144.8 | 1.4 | 22.7 | 0.4 |
| 1 2 −4 | 2.9396 | 30.38 | 4 | 88.8 | 1.1 | 27.0 | 1.1 |
| 2 0 2 | 2.9292 | 30.49 | 2 | 212.8 | 3.0 | 35.7 | 0.9 |
| 0 2 6 | 2.8480 | 31.38 | 4 | 889.6 | 100.0 | 267.3 | 100.0 |
| 2 0 −3 | 2.8456 | 31.41 | 2 | 218.8 | 3.0 | 34.7 | 0.8 |
| 2 0 3 | 2.8238 | 31.66 | 2 | 221.2 | 3.0 | 49.4 | 1.7 |
| 2 0 −4 | 2.7202 | 32.90 | 2 | 166.8 | 1.6 | 32.9 | 0.7 |
| 0 0 9 | 2.6874 | 33.31 | 2 | 314.6 | 5.5 | 37.8 | 0.9 |
| 1 2 −6 | 2.5855 | 34.67 | 4 | 154.3 | 2.4 | 35.1 | 1.4 |
| 1 2 6 | 2.5691 | 34.90 | 4 | 116.1 | 1.4 | 10.1 | 0.1 |
| 1 0 −9 | 2.4671 | 36.39 | 2 | 150.1 | 1.0 | 34.9 | 0.6 |
| 1 0 9 | 2.4458 | 36.72 | 2 | 140.4 | 0.9 | 51.2 | 1.4 |
| 2 2 −3 | 2.3234 | 38.72 | 4 | 257.8 | 5.3 | 27.2 | 0.7 |
| 2 2 3 | 2.3115 | 38.93 | 4 | 239.6 | 4.5 | 17.2 | 0.3 |
| 2 2 −4 | 2.2537 | 39.97 | 4 | 151.8 | 1.7 | 15.3 | 0.2 |
| 0 2 9 | 2.2349 | 40.32 | 4 | 112.6 | 0.9 | 94.1 | 7.8 |
| 2 2 −5 | 2.1721 | 41.54 | 4 | 149.6 | 1.5 | 30.3 | 0.8 |
| 2 2 5 | 2.1559 | 41.87 | 4 | 159.3 | 1.7 | 31.4 | 0.8 |
| 1 2 −9 | 2.1033 | 42.97 | 4 | 170.1 | 1.8 | 95.4 | 7.2 |
| 1 2 9 | 2.0901 | 43.25 | 4 | 141.0 | 1.2 | 85.0 | 5.6 |
| 2 2 −6 | 2.0832 | 43.40 | 4 | 595.4 | 21.9 | 245.7 | 46.8 |
| 2 2 6 | 2.0660 | 43.78 | 4 | 609.5 | 22.6 | 258.4 | 51.0 |
| 2 0 −9 | 2.0217 | 44.79 | 2 | 316.9 | 2.9 | 14.0 | 0.1 |
| 0 0 12 | 2.0155 | 44.94 | 2 | 669.3 | 12.8 | 259.1 | 24.5 |
| 0 4 0 | 2.0122 | 45.02 | 2 | 797.8 | 18.1 | 263.8 | 25.3 |
| 2 0 9 | 1.9984 | 45.35 | 2 | 286.3 | 2.3 | 9.2 | 0.0 |
| 2 2 −7 | 1.9907 | 45.53 | 4 | 186.0 | 1.9 | 51.7 | 1.9 |
| 3 0 2 | 1.9873 | 45.61 | 2 | 122.1 | 0.4 | 64.3 | 1.5 |
| 2 2 7 | 1.9733 | 45.95 | 4 | 165.3 | 1.5 | 46.6 | 1.5 |
| 3 0 −3 | 1.9636 | 46.19 | 2 | 221.3 | 1.3 | 159.2 | 8.8 |
| 3 0 3 | 1.9528 | 46.46 | 2 | 170.8 | 0.8 | 124.3 | 5.3 |
| 0 4 3 | 1.9523 | 46.48 | 4 | 17.8 | 0.0 | 51.4 | 1.8 |
| 1 0 −12 | 1.9191 | 47.33 | 2 | 226.7 | 1.3 | 56.0 | 1.0 |
| 2 2 8 | 1.8805 | 48.36 | 4 | 188.4 | 1.7 | 53.8 | 1.9 |
| 1 4 −3 | 1.8596 | 48.94 | 4 | 61.6 | 0.2 | 68.2 | 2.9 |
| 1 4 3 | 1.8566 | 49.03 | 4 | 50.5 | 0.1 | 54.4 | 1.9 |
| 3 0 −6 | 1.8135 | 50.27 | 2 | 158.3 | 0.6 | 87.0 | 2.3 |
| 2 2 −9 | 1.8066 | 50.48 | 4 | 161.5 | 1.1 | 49.3 | 1.5 |
| 3 2 0 | 1.8044 | 50.54 | 4 | 172.4 | 1.3 | 99.2 | 5.9 |
| 0 2 12 | 1.8021 | 50.61 | 4 | 112.8 | 0.6 | 45.6 | 1.2 |
| 3 2 −1 | 1.8008 | 50.65 | 4 | 193.1 | 1.6 | 66.9 | 2.7 |
| 3 0 6 | 1.7966 | 50.78 | 2 | 177.0 | 0.7 | 89.4 | 2.4 |
| 2 2 9 | 1.7898 | 50.98 | 4 | 157.2 | 1.1 | 62.1 | 2.3 |
| 3 2 2 | 1.7819 | 51.23 | 4 | 190.0 | 1.5 | 49.3 | 1.4 |
| 3 2 −3 | 1.7647 | 51.76 | 4 | 197.6 | 1.6 | 104.7 | 6.3 |
| 3 2 3 | 1.7569 | 52.01 | 4 | 231.3 | 2.2 | 140.7 | 11.3 |
| 3 0 −7 | 1.7519 | 52.17 | 2 | 185.7 | 0.7 | 63.6 | 1.1 |
| 3 2 −4 | 1.7340 | 52.75 | 4 | 176.3 | 1.2 | 70.7 | 2.8 |
| 1 2 −12 | 1.7322 | 52.81 | 4 | 319.5 | 4.1 | 15.9 | 0.1 |
| 1 4 −6 | 1.7282 | 52.94 | 4 | 381.9 | 5.8 | 37.3 | 0.8 |
| 1 4 6 | 1.7232 | 53.10 | 4 | 389.7 | 5.9 | 33.0 | 0.6 |
| 1 2 12 | 1.7224 | 53.13 | 4 | 335.1 | 4.4 | 13.8 | 0.1 |
| 2 2 −10 | 1.7186 | 53.26 | 4 | 170.0 | 1.1 | 54.6 | 1.6 |
| 2 2 10 | 1.7026 | 53.80 | 4 | 117.6 | 0.5 | 49.1 | 1.3 |
| 2 0 −12 | 1.6869 | 54.34 | 2 | 477.4 | 4.2 | 218.1 | 12.6 |
| 2 4 0 | 1.6759 | 54.73 | 4 | 547.8 | 11.0 | 250.1 | 32.9 |
| 2 4 −1 | 1.6726 | 54.84 | 4 | 169.7 | 1.0 | 42.4 | 0.9 |
| 2 0 12 | 1.6688 | 54.98 | 2 | 503.6 | 4.6 | 238.3 | 14.8 |
| 3 2 −6 | 1.6534 | 55.54 | 4 | 57.1 | 0.1 | 48.5 | 1.2 |
| 2 4 −3 | 1.6429 | 55.92 | 4 | 171.5 | 1.0 | 34.5 | 0.6 |
| 2 4 3 | 1.6387 | 56.08 | 4 | 174.6 | 1.1 | 45.4 | 1.0 |
| 3 0 −9 | 1.6232 | 56.66 | 2 | 205.9 | 0.7 | 80.8 | 1.6 |
| 2 2 11 | 1.6197 | 56.79 | 4 | 133.4 | 0.6 | 59.0 | 1.7 |
| 0 0 15 | 1.6124 | 57.07 | 2 | 126.0 | 0.3 | 111.4 | 3.1 |
| 0 4 9 | 1.6107 | 57.14 | 4 | 250.8 | 2.1 | 29.4 | 0.4 |
| 3 0 9 | 1.6050 | 57.36 | 2 | 227.6 | 0.9 | 114.5 | 3.2 |
| 1 0 −15 | 1.5627 | 59.07 | 2 | 258.0 | 1.0 | 133.5 | 4.2 |
| 3 0 −10 | 1.5588 | 59.23 | 2 | 205.2 | 0.6 | 70.3 | 1.1 |
| 2 2 −12 | 1.5558 | 59.36 | 4 | 108.6 | 0.4 | 56.7 | 1.5 |
| 1 0 15 | 1.5536 | 59.45 | 2 | 230.3 | 0.8 | 127.6 | 3.8 |
| 3 2 8 | 1.5423 | 59.93 | 4 | 63.3 | 0.1 | 48.7 | 1.1 |
| 2 2 12 | 1.5415 | 59.96 | 4 | 115.9 | 0.4 | 52.7 | 1.3 |
| 4 0 0 | 1.5140 | 61.17 | 2 | 213.4 | 0.6 | 171.7 | 6.5 |
| 3 2 −9 | 1.5053 | 61.56 | 4 | 173.5 | 0.8 | 148.3 | 9.6 |
| 0 2 15 | 1.4968 | 61.95 | 4 | 383.2 | 4.1 | 53.1 | 1.2 |
| 4 0 −3 | 1.4911 | 62.21 | 2 | 334.2 | 1.5 | 54.6 | 0.6 |
| 3 2 9 | 1.4908 | 62.22 | 4 | 117.1 | 0.4 | 118.7 | 6.1 |
| 4 0 3 | 1.4848 | 62.50 | 2 | 342.5 | 1.6 | 30.7 | 0.2 |
| 2 2 −13 | 1.4816 | 62.65 | 4 | 120.3 | 0.4 | 49.9 | 1.1 |
| 2 4 −9 | 1.4262 | 65.38 | 4 | 260.3 | 1.7 | 10.3 | 0.0 |
| 0 4 12 | 1.4240 | 65.50 | 4 | 537.5 | 7.1 | 246.7 | 24.4 |
| 2 4 9 | 1.4179 | 65.81 | 4 | 234.6 | 1.3 | 5.6 | 0.0 |
| 3 4 2 | 1.4139 | 66.02 | 4 | 100.0 | 0.2 | 59.1 | 1.4 |
| 3 4 −3 | 1.4053 | 66.48 | 4 | 179.6 | 0.8 | 144.1 | 8.1 |
| 3 4 3 | 1.4014 | 66.69 | 4 | 139.2 | 0.5 | 112.4 | 4.9 |
| 4 2 −3 | 1.3982 | 66.86 | 4 | 315.2 | 2.3 | 24.1 | 0.2 |
| 4 2 3 | 1.3930 | 67.14 | 4 | 291.9 | 2.0 | 38.4 | 0.6 |
| 1 4 −12 | 1.3888 | 67.38 | 4 | 184.5 | 0.8 | 56.7 | 1.2 |
| 4 2 5 | 1.3559 | 69.24 | 4 | 93.7 | 0.2 | 58.6 | 1.3 |
| 3 2 −12 | 1.3514 | 69.50 | 4 | 122.4 | 0.3 | 54.4 | 1.1 |
| 2 2 −15 | 1.3476 | 69.72 | 4 | 320.0 | 2.2 | 27.3 | 0.3 |
| 3 4 −6 | 1.3471 | 69.75 | 4 | 134.2 | 0.4 | 78.2 | 2.2 |

### Limits

As a test, six supercells were drawn from the harmonic phonons' own distribution of displacements, with zero-point motion. This is the rms force that the harmonic constants miss in them, as a share of the whole, at the first of 100, 300 and 600 K where it passes 40%. A large share need not shift an element's mean frequency much.

| T (K) | All atoms of S14 | H | N | S | Sr |
| --- | --- | --- | --- | --- | --- |
| 100 | 55% | 56% | 56% | 13% | 26% |

Texture, absorption, anomalous scattering and diffuse scattering are left out. With the force constants interpolated between the supercell's own wave vectors, S14 has imaginary modes down to 0.62i THz, which are left out of any sum that meets them. At q = (1/5, 0, 0) in the conventional cell's reciprocal axes, interpolation gives 0.62i THz, and a supercell that holds that wave vector gives 0.75 THz. So that mode is an artefact of the interpolation. False softness tends to overstate the atoms' thermal motion, and makes other values that hang on the lowest modes less sure. In S14 55% of the rms force at 100 K isn't harmonic, so its values at that temperature and above are rough. No separate long-range electric term is added to the phonons, so the splitting of longitudinal from transverse optical modes is missing at Γ and rough near it. Ordinary hydrogen gives neutrons a large incoherent background, and the deuteride's strengths would differ.
